# Simulated properties of CaAlSClO, polymorph S302

The nominal charges in CaAlSClO are Ca +2, Al +3, S -2, Cl -1 and O -2. A structure search gave the polymorphs and their orderings their names. “The learned potential” is the interatomic potential of that search. These logs supplement a report on the compound, whose other calculations supply the inputs that aren't derived here.

S302, an ordered state, as relaxed in r²SCAN+rVV10 with no U, in fractional coordinates:
P21/c; a 10.020, b 4.518, c 9.986, α 90.0, β 118.6, γ 90.0
Ca 4e 0.173 0.216 0.214
Al 4e 0.509 0.501 0.356
S 4e 0.666 0.199 0.086
Cl 4e 0.969 0.735 0.105
O 4e 0.402 0.239 0.215
Ca has 7 S/Cl/O at 2.29–2.99 Å; Al has 4 S/O at 1.74–2.28 Å.
By those neighbours, the Ca polyhedra share corners and edges with one another and form sheets; the Al polyhedra share corners and edges with one another and form sheets. All the bonds between cations and anions together form a three-dimensional network.

A calculation below may use another cell or other axes, or relax the structure again.

## Thermal expansion and heat capacity of polymorph S302

The phonons here are calculated in the learned interatomic potential that was used for the structure search.

A harmonic crystal doesn't expand. A real one does because its frequencies change with strain, so that straining it can lower the phonons' free energy at the cost of some elastic energy. Two routes are taken. The first expands to first order about the static structure, which gives every direction. The second finds the least of the free energy over several volumes, which also gives the bulk modulus against temperature, but it keeps the static shape of the cell at each volume. Neither includes the change of frequency that the phonons' own amplitudes bring.

### Polymorph S302

The structure (P2_1/c, 20 atoms) was taken from DFT and relaxed again in the learned potential, since phonons need a structure at rest in the forces that are used. Its volume went from 19.853 to 19.938 Å³ per atom, a change of 0.4%, and the furthest that an atom moved within the cell was 0.024 Å. The conventional cell is then a = 10.039, b = 4.544 and c = 9.962 Å, with α = 90.0°, β = 118.7° and γ = 90.0°.

The force constants come from moving each of the 20 atoms of the primitive cell by ±0.02 Å along three axes, in a supercell of 240 atoms whose shortest repeat is 18.1 Å. On a mesh of 14×8×8 wave vectors, which avoids Γ, the frequencies reach 26.24 THz and average 8.98 THz. The lowest is 0.12 THz, so none is imaginary.

The mesh's modes are spread as follows, per atom of the crystal. Each mode is divided among the elements by their shares of its kinetic energy.

| Frequency (THz) | All | O | Al | S | Cl | Ca |
| --- | --- | --- | --- | --- | --- | --- |
| 0.00 to 0.87 | 0.0062 | 0.0007 | 0.0012 | 0.0014 | 0.0014 | 0.0017 |
| 0.87 to 1.75 | 0.0367 | 0.0040 | 0.0066 | 0.0080 | 0.0082 | 0.0099 |
| 1.75 to 2.62 | 0.1193 | 0.0106 | 0.0171 | 0.0213 | 0.0327 | 0.0376 |
| 2.62 to 3.50 | 0.2460 | 0.0160 | 0.0278 | 0.0373 | 0.0800 | 0.0849 |
| 3.50 to 4.37 | 0.2753 | 0.0140 | 0.0263 | 0.0383 | 0.1134 | 0.0833 |
| 4.37 to 5.25 | 0.2983 | 0.0141 | 0.0217 | 0.0658 | 0.1251 | 0.0716 |
| 5.25 to 6.12 | 0.2485 | 0.0226 | 0.0222 | 0.0653 | 0.0717 | 0.0668 |
| 6.12 to 7.00 | 0.3041 | 0.0309 | 0.0244 | 0.0754 | 0.0772 | 0.0962 |
| 7.00 to 7.87 | 0.2868 | 0.0405 | 0.0258 | 0.0462 | 0.0821 | 0.0923 |
| 7.87 to 8.75 | 0.1189 | 0.0347 | 0.0245 | 0.0254 | 0.0063 | 0.0278 |
| 8.75 to 9.62 | 0.0708 | 0.0282 | 0.0161 | 0.0173 | 0.0006 | 0.0086 |
| 9.62 to 10.50 | 0.0864 | 0.0259 | 0.0200 | 0.0337 | 0.0003 | 0.0064 |
| 10.50 to 11.37 | 0.1934 | 0.0407 | 0.0654 | 0.0819 | 0.0003 | 0.0051 |
| 11.37 to 12.25 | 0.0206 | 0.0052 | 0.0080 | 0.0070 | 0.0000 | 0.0004 |
| 12.25 to 13.12 | 0.0863 | 0.0210 | 0.0323 | 0.0309 | 0.0002 | 0.0018 |
| 13.12 to 14.00 | 0.0667 | 0.0246 | 0.0263 | 0.0139 | 0.0001 | 0.0018 |
| 14.00 to 14.87 | 0.0517 | 0.0187 | 0.0208 | 0.0103 | 0.0001 | 0.0019 |
| 14.87 to 15.74 | 0.0813 | 0.0098 | 0.0530 | 0.0171 | 0.0002 | 0.0012 |
| 15.74 to 16.62 | 0.0026 | 0.0003 | 0.0018 | 0.0005 | 0.0000 | 0.0000 |
| 17.49 to 18.37 | 0.0523 | 0.0237 | 0.0273 | 0.0013 | 0.0000 | 0.0001 |
| 18.37 to 19.24 | 0.0477 | 0.0226 | 0.0245 | 0.0006 | 0.0000 | 0.0000 |
| 19.24 to 20.12 | 0.0395 | 0.0173 | 0.0218 | 0.0003 | 0.0000 | 0.0000 |
| 20.12 to 20.99 | 0.0429 | 0.0186 | 0.0239 | 0.0003 | 0.0000 | 0.0001 |
| 20.99 to 21.87 | 0.0172 | 0.0076 | 0.0093 | 0.0002 | 0.0000 | 0.0000 |
| 21.87 to 22.74 | 0.0004 | 0.0002 | 0.0002 | 0.0000 | 0.0000 | 0.0000 |
| 23.62 to 24.49 | 0.0102 | 0.0081 | 0.0020 | 0.0000 | 0.0000 | 0.0000 |
| 24.49 to 25.37 | 0.1067 | 0.0782 | 0.0282 | 0.0002 | 0.0000 | 0.0001 |
| 25.37 to 26.24 | 0.0831 | 0.0613 | 0.0215 | 0.0001 | 0.0000 | 0.0002 |

#### Heat capacity and entropy

With x = hν/kT, a mode adds k·x²eˣ/(eˣ − 1)² to the heat capacity, k[x/(eˣ − 1) − ln(1 − e⁻ˣ)] to the entropy, and hν/2 + kT ln(1 − e⁻ˣ) to the free energy. These are averaged over the mesh, and given per atom. The mean square frequency is 119.63 THz², which corresponds to a Debye temperature of (h/k)·√(5⟨ν²⟩/3) = 678 K.

| T (K) | Free energy (meV) | Energy (meV) | Entropy (k) | Cv (k) | Cv (J/(g K)) |
| --- | --- | --- | --- | --- | --- |
| 0 | 55.74 | 55.74 | 0.0000 | 0.0000 | 0.0000 |
| 30 | 55.70 | 55.84 | 0.0537 | 0.1523 | 0.0421 |
| 40 | 55.63 | 56.03 | 0.1172 | 0.3020 | 0.0834 |
| 50 | 55.49 | 56.37 | 0.2028 | 0.4741 | 0.1309 |
| 75 | 54.77 | 57.86 | 0.4778 | 0.9040 | 0.2496 |
| 100 | 53.41 | 60.21 | 0.7891 | 1.2642 | 0.3491 |
| 125 | 51.37 | 63.25 | 1.1030 | 1.5478 | 0.4274 |
| 150 | 48.67 | 66.84 | 1.4057 | 1.7710 | 0.4890 |
| 200 | 41.39 | 75.21 | 1.9626 | 2.0936 | 0.5780 |
| 250 | 31.85 | 84.73 | 2.4546 | 2.3111 | 0.6381 |
| 300 | 20.31 | 95.03 | 2.8903 | 2.4636 | 0.6802 |
| 350 | 7.01 | 105.90 | 3.2787 | 2.5735 | 0.7106 |
| 400 | −7.88 | 117.17 | 3.6279 | 2.6546 | 0.7329 |
| 450 | −24.21 | 128.74 | 3.9443 | 2.7156 | 0.7498 |
| 500 | −41.83 | 140.55 | 4.2329 | 2.7624 | 0.7627 |
| 600 | −80.57 | 164.66 | 4.7428 | 2.8279 | 0.7808 |
| 700 | −123.37 | 189.22 | 5.1821 | 2.8701 | 0.7924 |
| 800 | −169.72 | 214.08 | 5.5674 | 2.8988 | 0.8004 |
| 900 | −219.20 | 239.16 | 5.9100 | 2.9190 | 0.8059 |
| 1000 | −271.48 | 264.38 | 6.2184 | 2.9338 | 0.8100 |

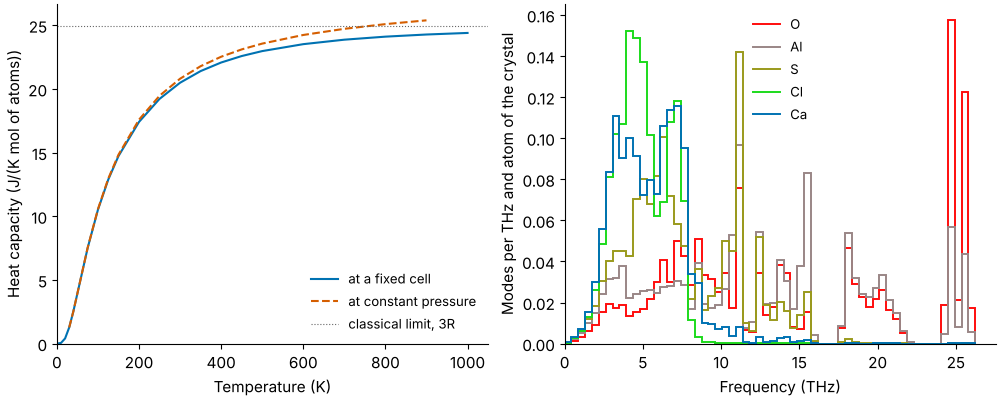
The lattice's heat capacity in S302 (left), and the density of the phonons from which it comes, divided among the elements by their shares of each mode's kinetic energy (right). The curve at constant pressure ends before the strain from warming passes 1.7% in the mean or 3% in one direction.

#### Stiffness

The cell was strained by ±0.6% in each of the six Voigt directions, with shears as engineering strains, and its atoms were relaxed each time. x, y and z are the Cartesian axes in which the conventional cell's unit vectors are a = (1.000, 0.000, 0.000), b = (0.000, 1.000, 0.000), c = (−0.479, 0.000, 0.878). Stresses are in GPa, and positive in tension.

| Strain | xx | yy | zz | yz | xz | xy | Energy (meV/atom) | Largest shift (Å) |
| --- | --- | --- | --- | --- | --- | --- | --- | --- |
| +xx | 0.474 | 0.167 | 0.262 | 0.000 | −0.003 | 0.000 | 0.178 | 0.012 |
| −xx | −0.487 | −0.180 | −0.270 | 0.000 | 0.004 | 0.000 | 0.181 | 0.012 |
| +yy | 0.169 | 0.305 | 0.258 | 0.000 | −0.062 | 0.000 | 0.114 | 0.011 |
| −yy | −0.178 | −0.312 | −0.261 | 0.000 | 0.064 | 0.000 | 0.116 | 0.011 |
| +zz | 0.263 | 0.255 | 0.599 | 0.000 | −0.039 | 0.000 | 0.225 | 0.007 |
| −zz | −0.270 | −0.265 | −0.616 | 0.000 | 0.036 | 0.000 | 0.229 | 0.007 |
| +yz | −0.001 | −0.001 | −0.001 | 0.172 | 0.000 | −0.041 | 0.064 | 0.007 |
| −yz | −0.001 | −0.001 | −0.001 | −0.172 | 0.000 | 0.041 | 0.064 | 0.007 |
| +xz | −0.002 | −0.063 | −0.037 | 0.000 | 0.160 | 0.000 | 0.060 | 0.007 |
| −xz | 0.005 | 0.062 | 0.037 | 0.000 | −0.162 | 0.000 | 0.060 | 0.007 |
| +xy | −0.002 | −0.001 | 0.000 | −0.042 | 0.000 | 0.162 | 0.061 | 0.007 |
| −xy | −0.002 | −0.001 | 0.000 | 0.042 | 0.000 | −0.163 | 0.061 | 0.007 |

Each column of the stiffness is the difference between two such stresses over 0.012. So C₁₁ = (0.474 − (−0.487))/0.012 = 80.1 GPa. Making the matrix symmetric and giving it the relaxed structure's symmetry changes no entry by more than 0.1 GPa.

| C (GPa) | xx | yy | zz | yz | xz | xy |
| --- | --- | --- | --- | --- | --- | --- |
| xx | 80.1 | 28.9 | 44.4 | 0.0 | −0.6 | 0.0 |
| yy | 28.9 | 51.4 | 43.3 | 0.0 | −10.4 | 0.0 |
| zz | 44.4 | 43.3 | 101.2 | 0.0 | −6.2 | 0.0 |
| yz | 0.0 | 0.0 | 0.0 | 28.7 | 0.0 | −6.9 |
| xz | −0.6 | −10.4 | −6.2 | 0.0 | 26.8 | 0.0 |
| xy | 0.0 | 0.0 | 0.0 | −6.9 | 0.0 | 27.1 |

Its least eigenvalue is 19.3 GPa, so it resists every strain. Its inverse is the compliance S, and one over the sum of S's upper left nine entries is the static bulk modulus under even pressure, 42.4 GPa.

#### Grüneisen parameters

The force constants were calculated again in each of the twelve strained cells. A mode with eigenvector e and angular frequency ω then has γᵢ = −⟨e|∂D/∂εᵢ|e⟩/(2ω²) = −∂ln ω/∂εᵢ, where D is the dynamical matrix, and its volume parameter is the mean of γ along x, y and z. The optical modes at Γ are these. Each tensor is given the relaxed structure's symmetry, since a supercell can have less. Modes within 0.005 THz share their mean. No separate long-range electric term is added to the phonons, so the splitting of longitudinal from transverse optical modes is missing at Γ and rough near it.

| Mode | THz | Mostly | γ xx | γ yy | γ zz | γ volume |
| --- | --- | --- | --- | --- | --- | --- |
| 4 | 2.41 | Ca 35% | −0.87 | −0.04 | 0.43 | −0.16 |
| 5 | 2.55 | Ca 46% | 1.67 | 2.80 | 0.37 | 1.61 |
| 6 | 2.76 | Cl 39% | 0.88 | 1.73 | 0.42 | 1.01 |
| 7 | 2.80 | Ca 47% | −0.26 | 2.07 | 1.89 | 1.23 |
| 8 | 3.04 | Ca 66% | 2.64 | 3.74 | 0.35 | 2.25 |
| 9 | 3.05 | Ca 40% | 0.11 | 1.11 | 0.30 | 0.51 |
| 10 | 3.36 | Cl 38% | 0.89 | 0.37 | 0.27 | 0.51 |
| 11 | 3.79 | Al 30% | −0.85 | −0.04 | −0.01 | −0.30 |
| 12 | 3.99 | Ca 69% | 0.85 | 1.37 | 1.49 | 1.24 |
| 13 | 4.25 | Ca 55% | 3.85 | 4.62 | 0.74 | 3.07 |
| 14 | 4.32 | Cl 85% | 2.41 | 1.86 | 1.88 | 2.05 |
| 15 | 4.34 | Cl 66% | 3.89 | 3.73 | 0.69 | 2.77 |
| 16 | 4.39 | Cl 67% | 1.28 | 1.05 | 1.96 | 1.43 |
| 17 | 4.74 | Cl 59% | 1.91 | 0.78 | 1.55 | 1.42 |
| 18 | 5.18 | Cl 69% | 3.16 | 1.54 | 0.50 | 1.73 |
| 19 | 5.39 | Cl 62% | 1.42 | 1.25 | 1.03 | 1.23 |
| 20 | 5.54 | Cl 62% | 1.73 | 1.00 | 1.34 | 1.35 |
| 21 | 5.66 | Ca 41% | 1.53 | 1.78 | 1.17 | 1.49 |
| 22 | 5.74 | Ca 43% | 1.18 | 1.60 | 1.24 | 1.34 |
| 23 | 6.11 | S 43% | 0.84 | 1.51 | 3.79 | 2.05 |
| 24 | 6.13 | Cl 39% | 1.68 | 1.12 | 1.78 | 1.53 |
| 25 | 6.17 | Cl 44% | 1.24 | 1.34 | 3.11 | 1.90 |
| 26 | 6.26 | Ca 44% | 0.64 | 0.55 | 1.10 | 0.76 |
| 27 | 6.62 | Cl 59% | 0.57 | 1.29 | 3.58 | 1.81 |
| 28 | 6.66 | Ca 45% | 1.56 | 1.03 | 2.86 | 1.82 |
| 29 | 6.77 | Al 28% | 0.90 | 1.02 | 1.35 | 1.09 |
| 30 | 6.82 | Ca 57% | 1.60 | 0.90 | 0.89 | 1.13 |
| 31 | 6.90 | S 44% | 0.01 | 0.46 | −0.13 | 0.12 |
| 32 | 6.96 | Ca 48% | 1.54 | 0.91 | 0.32 | 0.92 |
| 33 | 7.16 | S 36% | 0.01 | −0.10 | −0.02 | −0.04 |
| 34 | 7.38 | Ca 50% | 0.64 | 1.26 | 1.88 | 1.26 |
| 35 | 7.58 | Ca 38% | 2.58 | 0.65 | 1.24 | 1.49 |
| 36 | 7.66 | Ca 44% | 1.46 | 0.85 | 0.80 | 1.04 |
| 37 | 7.71 | Cl 49% | 2.06 | 1.07 | 1.84 | 1.66 |
| 38 | 8.27 | Al 35% | 0.20 | −0.10 | −0.30 | −0.07 |
| 39 | 9.01 | O 43% | 0.07 | −0.09 | 0.24 | 0.07 |
| 40 | 9.44 | O 53% | 1.27 | 0.20 | 0.39 | 0.62 |
| 41 | 10.20 | S 75% | 0.52 | 0.43 | 0.55 | 0.50 |
| 42 | 10.36 | O 32% | 1.29 | 0.09 | 0.46 | 0.61 |
| 43 | 10.77 | O 72% | 1.08 | 0.38 | 0.04 | 0.50 |
| 44 | 10.83 | Al 50% | 0.74 | 0.63 | 0.96 | 0.77 |
| 45 | 11.12 | Al 38% | 0.39 | 0.35 | 0.25 | 0.33 |
| 46 | 11.48 | Al 46% | 0.27 | 0.26 | 0.30 | 0.28 |
| 47 | 11.56 | Al 38% | 0.55 | 0.52 | 0.88 | 0.65 |
| 48 | 13.10 | Al 37% | 0.36 | 0.21 | 0.58 | 0.38 |
| 49 | 14.02 | Al 61% | 0.62 | 0.36 | 0.33 | 0.44 |
| 50 | 14.37 | O 44% | 0.90 | 0.76 | 0.47 | 0.71 |
| 51 | 14.47 | O 46% | 1.00 | 0.89 | 0.49 | 0.79 |
| 52 | 14.95 | Al 75% | 0.51 | 0.10 | 1.00 | 0.54 |
| 53 | 17.82 | Al 51% | 0.49 | 0.92 | 0.80 | 0.74 |
| 54 | 18.11 | Al 55% | 0.58 | 0.94 | 0.89 | 0.80 |
| 55 | 20.34 | Al 57% | 0.29 | 0.42 | 1.09 | 0.60 |
| 56 | 21.31 | Al 55% | 0.21 | 0.48 | 0.97 | 0.55 |
| 57 | 24.21 | O 82% | 0.47 | 0.20 | 0.62 | 0.43 |
| 58 | 24.78 | O 70% | 0.43 | 0.13 | 1.01 | 0.52 |
| 59 | 24.83 | O 70% | 0.44 | 0.13 | 1.00 | 0.52 |
| 60 | 25.82 | O 76% | 0.41 | 0.24 | 0.55 | 0.40 |

Over the whole mesh, with the branches numbered by frequency at each wave vector:

| Branch | Range (THz) | Mean γ | Its standard deviation | Heat capacity at 300 K (k) | Mostly |
| --- | --- | --- | --- | --- | --- |
| 1 | 0.12 to 2.75 | 1.45 | 1.47 | 0.993 | Ca 28% |
| 2 | 0.31 to 2.89 | 1.16 | 0.62 | 0.991 | Ca 31% |
| 3 | 0.64 to 3.10 | 1.06 | 0.53 | 0.988 | Ca 31% |
| 4 | 1.89 to 3.16 | 0.92 | 0.56 | 0.985 | Cl 31% |
| 5 | 2.21 to 3.29 | 1.06 | 0.53 | 0.983 | Cl 33% |
| 6 | 2.39 to 3.38 | 1.05 | 0.46 | 0.981 | Ca 34% |
| 7 | 2.57 to 3.57 | 1.15 | 0.39 | 0.979 | Ca 40% |
| 8 | 2.96 to 3.72 | 1.11 | 0.48 | 0.976 | Ca 36% |
| 9 | 3.08 to 3.89 | 1.38 | 0.60 | 0.973 | Cl 35% |
| 10 | 3.29 to 4.01 | 1.36 | 0.63 | 0.971 | Cl 38% |
| 11 | 3.58 to 4.23 | 1.17 | 0.72 | 0.968 | Cl 38% |
| 12 | 3.71 to 4.31 | 1.49 | 0.57 | 0.966 | Cl 45% |
| 13 | 3.95 to 4.50 | 1.72 | 0.55 | 0.963 | Cl 48% |
| 14 | 4.15 to 4.56 | 1.56 | 0.46 | 0.961 | Cl 43% |
| 15 | 4.30 to 4.70 | 1.46 | 0.36 | 0.958 | Cl 45% |
| 16 | 4.40 to 4.82 | 1.45 | 0.30 | 0.956 | Cl 42% |
| 17 | 4.50 to 5.13 | 1.32 | 0.30 | 0.953 | Cl 40% |
| 18 | 4.66 to 5.19 | 1.24 | 0.29 | 0.949 | Cl 39% |
| 19 | 4.77 to 5.36 | 1.22 | 0.30 | 0.946 | Cl 41% |
| 20 | 5.02 to 5.54 | 1.27 | 0.28 | 0.944 | Cl 45% |
| 21 | 5.16 to 5.63 | 1.36 | 0.29 | 0.940 | Cl 39% |
| 22 | 5.32 to 5.92 | 1.36 | 0.27 | 0.936 | Cl 31% |
| 23 | 5.45 to 6.04 | 1.31 | 0.30 | 0.933 | Ca 29% |
| 24 | 5.57 to 6.19 | 1.26 | 0.28 | 0.929 | Ca 30% |
| 25 | 5.84 to 6.33 | 1.03 | 0.27 | 0.924 | S 33% |
| 26 | 5.92 to 6.46 | 1.04 | 0.29 | 0.921 | S 31% |
| 27 | 6.15 to 6.61 | 1.13 | 0.24 | 0.917 | Ca 33% |
| 28 | 6.26 to 6.80 | 1.21 | 0.27 | 0.914 | Ca 33% |
| 29 | 6.44 to 6.96 | 1.20 | 0.25 | 0.910 | Ca 32% |
| 30 | 6.55 to 7.02 | 1.24 | 0.30 | 0.907 | Ca 33% |
| 31 | 6.77 to 7.16 | 1.34 | 0.36 | 0.902 | Cl 34% |
| 32 | 6.85 to 7.35 | 1.30 | 0.32 | 0.899 | Ca 33% |
| 33 | 7.03 to 7.49 | 1.29 | 0.38 | 0.895 | Cl 32% |
| 34 | 7.12 to 7.69 | 1.29 | 0.32 | 0.891 | Cl 32% |
| 35 | 7.21 to 7.96 | 1.13 | 0.28 | 0.887 | Ca 31% |
| 36 | 7.34 to 8.02 | 1.03 | 0.26 | 0.884 | Ca 33% |
| 37 | 7.64 to 8.48 | 0.86 | 0.35 | 0.877 | Ca 33% |
| 38 | 7.73 to 8.70 | 0.49 | 0.34 | 0.865 | O 35% |
| 39 | 8.18 to 9.25 | 0.46 | 0.26 | 0.851 | O 36% |
| 40 | 8.26 to 9.64 | 0.57 | 0.13 | 0.844 | O 37% |
| 41 | 9.33 to 10.21 | 0.48 | 0.11 | 0.817 | S 36% |
| 42 | 9.91 to 10.64 | 0.50 | 0.09 | 0.804 | S 41% |
| 43 | 10.72 to 10.96 | 0.65 | 0.07 | 0.782 | Al 49% |
| 44 | 10.85 to 11.06 | 0.67 | 0.06 | 0.778 | Al 42% |
| 45 | 10.99 to 11.32 | 0.56 | 0.06 | 0.771 | S 47% |
| 46 | 11.23 to 11.51 | 0.62 | 0.04 | 0.766 | S 48% |
| 47 | 11.61 to 12.70 | 0.44 | 0.14 | 0.730 | Al 41% |
| 48 | 12.36 to 13.30 | 0.56 | 0.13 | 0.716 | S 37% |
| 49 | 13.09 to 14.37 | 0.63 | 0.06 | 0.680 | Al 42% |
| 50 | 13.45 to 14.42 | 0.68 | 0.04 | 0.670 | O 44% |
| 51 | 14.39 to 15.53 | 0.58 | 0.07 | 0.629 | Al 57% |
| 52 | 14.77 to 15.85 | 0.50 | 0.02 | 0.616 | Al 68% |
| 53 | 17.82 to 18.99 | 0.71 | 0.03 | 0.512 | Al 51% |
| 54 | 17.93 to 19.20 | 0.73 | 0.05 | 0.505 | Al 53% |
| 55 | 19.28 to 20.97 | 0.61 | 0.02 | 0.452 | Al 55% |
| 56 | 19.54 to 21.93 | 0.59 | 0.03 | 0.433 | Al 55% |
| 57 | 24.25 to 24.87 | 0.45 | 0.02 | 0.314 | O 76% |
| 58 | 24.75 to 24.92 | 0.49 | 0.02 | 0.309 | O 72% |
| 59 | 24.83 to 25.64 | 0.44 | 0.04 | 0.295 | O 73% |
| 60 | 25.50 to 26.24 | 0.42 | 0.02 | 0.286 | O 74% |

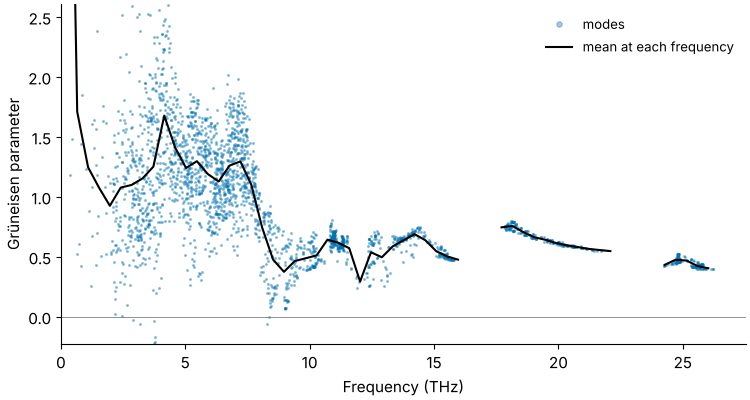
The volume Grüneisen parameters of 2,500 modes of S302 picked at random from the mesh, of which 12 lie outside the plot. A positive one softens as the crystal swells. Modes with a negative one hold 0.3% of the heat capacity at 300 K.

#### Expansion to first order

Warming at a fixed cell builds up a thermal pressure, positive in compression, whose slope with temperature is Σ c·γᵢ/V over the modes, where c is a mode's heat capacity. Letting the cell yield turns that into α = S·Σ c·γ/V. At 300 K, Cv = 2.4636 k per atom and V = 19.938 Å³ per atom, so Cv/V = 1.7060 MPa/K.

| Direction | γ, weighted by heat capacity | Thermal pressure's slope (MPa/K) | α (10⁻⁶/K) |
| --- | --- | --- | --- |
| xx | 1.100 | 1.876 | 12.55 |
| yy | 1.074 | 1.833 | 35.63 |
| zz | 0.958 | 1.634 | −3.32 |
| yz | 0.000 | 0.000 | 0.00 |
| xz | 0.118 | 0.201 | 20.86 |
| xy | 0.000 | 0.000 | 0.00 |

The first three add up to a volume coefficient of 44.9×10⁻⁶/K, and the shears are engineering strains. The tensor's principal values are −8.5, 17.7, 35.6×10⁻⁶/K. Zero-point motion alone swells the static cell by 0.73% in volume. The heat capacity at constant pressure adds T·V·α·C·α, which is 0.0380 k per atom at 300 K.

| T (K) | γ = αBV/Cv | α along a (10⁻⁶/K) | along b | along c | α volume | Volume over the static one (%) | Cp (J/(K mol of atoms)) |
| --- | --- | --- | --- | --- | --- | --- | --- |
| 30 | 1.803 | 0.50 | 5.92 | −2.95 | 4.49 | 0.738 | 1.267 |
| 40 | 1.710 | 1.13 | 10.39 | −4.89 | 8.44 | 0.744 | 2.513 |
| 50 | 1.636 | 1.98 | 14.64 | −6.48 | 12.67 | 0.755 | 3.947 |
| 75 | 1.488 | 4.38 | 22.46 | −8.71 | 21.97 | 0.798 | 7.537 |
| 100 | 1.386 | 6.48 | 27.07 | −9.47 | 28.63 | 0.862 | 10.557 |
| 125 | 1.314 | 8.11 | 29.89 | −9.65 | 33.24 | 0.940 | 12.945 |
| 150 | 1.262 | 9.34 | 31.73 | −9.61 | 36.52 | 1.027 | 14.833 |
| 200 | 1.191 | 10.96 | 33.88 | −9.27 | 40.74 | 1.221 | 17.583 |
| 250 | 1.145 | 11.93 | 35.00 | −8.85 | 43.25 | 1.432 | 19.461 |
| 300 | 1.114 | 12.55 | 35.63 | −8.45 | 44.86 | 1.653 | 20.799 |
| 350 | 1.092 | 12.96 | 36.01 | −8.12 | 45.94 | 1.880 | 21.782 |
| 400 | 1.077 | 13.25 | 36.24 | −7.85 | 46.69 | 2.111 | 22.525 |
| 450 | 1.065 | 13.45 | 36.39 | −7.63 | 47.25 | 2.346 | 23.100 |
| 500 | 1.056 | 13.61 | 36.50 | −7.46 | 47.66 | 2.584 | 23.556 |
| 600 | 1.043 | 13.82 | 36.63 | −7.20 | 48.22 | 3.063 | 24.233 |
| 700 | 1.036 | 13.95 | 36.70 | −7.03 | 48.57 | 3.547 | 24.716 |
| 800 | 1.030 | 14.04 | 36.75 | −6.91 | 48.80 | 4.034 | 25.085 |
| 900 | 1.027 | 14.10 | 36.77 | −6.82 | 48.97 | 4.523 | 25.383 |

Under 30 K the mesh is too coarse for the few modes that count. By 1000 K the strain from warming has passed 1.7% in the mean or 3% in one direction, and a theory of first order gives no value.

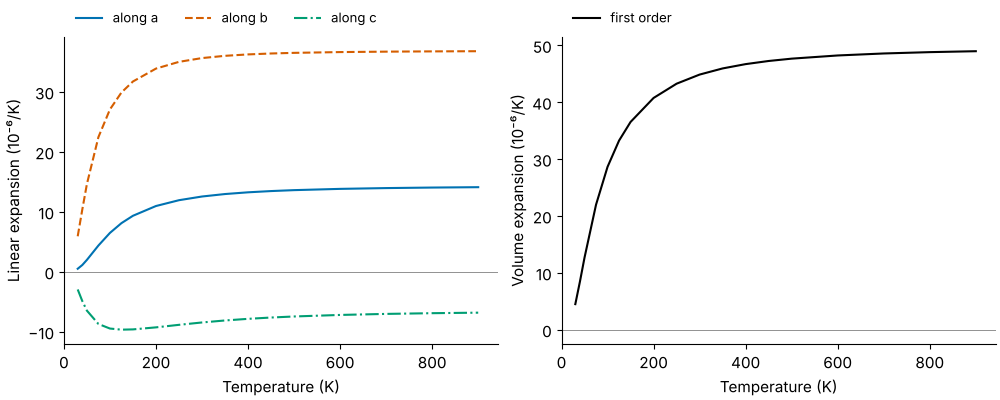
The coefficients of thermal expansion of S302, along the conventional cell's axes to first order (left) and of its volume (right). The first-order curves end before the strain from warming passes 1.7% in the mean or 3% in one direction.

#### The quasi-harmonic approximation over volume

At each of these volumes the cell's shape and the atoms were relaxed in the static potential, and the phonons were calculated again. Energies are in meV per atom, the static one being measured from the static minimum.

| Change (%) | Volume (Å³/atom) | Static energy | Static pressure (GPa) | Lowest mode (THz) | Mean (THz) | Phonons' free energy at 0 K | 300 K | 600 K | 900 K | In the fit |
| --- | --- | --- | --- | --- | --- | --- | --- | --- | --- | --- |
| −3.5 | 19.240 | 3.47 | 1.650 | 0.21 | 9.212 | 57.15 | 23.34 | −74.99 | −210.98 | no |
| −2.0 | 19.539 | 1.10 | 0.900 | 0.19 | 9.113 | 56.53 | 22.05 | −77.36 | −214.47 | no |
| −1.0 | 19.739 | 0.27 | 0.436 | 0.17 | 9.048 | 56.13 | 21.19 | −78.95 | −216.82 | no |
| 0.0 | 19.938 | 0.00 | 0.000 | 0.12 | 8.985 | 55.74 | 20.31 | −80.57 | −219.20 | no |
| 1.0 | 20.138 | 0.26 | −0.411 | 0.03i | 8.923 | 55.35 | 19.44 | −82.18 | −221.59 | no |
| 2.0 | 20.337 | 1.01 | −0.790 | 0.17i | 8.863 | 54.98 | 18.56 | −83.82 | −224.01 | no |
| 3.5 | 20.636 | 2.97 | −1.297 | 0.33i | 8.779 | 54.46 | 17.22 | −86.33 | −227.72 | no |
| 5.0 | 20.935 | 5.78 | −1.687 | 0.48i | 8.709 | 54.02 | 15.99 | −88.67 | −231.19 | no |
| 7.0 | 21.334 | 10.36 | −1.934 | 0.63i | 8.654 | 53.69 | 14.80 | −90.96 | −234.58 | no |
| 9.5 | 21.832 | 16.69 | −2.209 | 0.60i | 8.607 | 53.39 | 14.31 | −91.88 | −235.96 | no |

Modes that are imaginary or under 0.1 THz are left out of the sums, and take their entropy with them. So the fit uses the longest run of volumes round the static one in which a real lowest mode keeps a third of its frequency, the share that is left out changes by under 0.05%, the cell relaxed, and the results lie on smooth curves.

Fewer than five volumes remain, or the least free energy lies outside them even at 0 K, so this route gives no value.

#### Error bars

The first-order calculation was repeated with a supercell of 140 atoms, a mesh of 10×6×6 and strains of ±1.0%. Its lowest mode is 0.30 THz. At 300 K the two runs give the following.

| Run | α along a (10⁻⁶/K) | along b | along c | α volume | γ = αBV/Cv | Static B (GPa) | Cp (J/(K mol of atoms)) | Entropy (J/(K mol of atoms)) |
| --- | --- | --- | --- | --- | --- | --- | --- | --- |
| Main | 12.55 | 35.63 | −8.45 | 44.86 | 1.11 | 42.38 | 20.80 | 24.03 |
| Repeated | 11.91 | 36.04 | −8.38 | 45.09 | 1.12 | 42.38 | 20.80 | 24.06 |

| Value | Source | Arithmetic | Change |
| --- | --- | --- | --- |
| Volume expansion, first order (10⁻⁶/K) | supercell, mesh and strain | 45.09 − 44.86 | 0.23 |
| Grüneisen parameter, αBV/Cv | supercell, mesh and strain | 1.12 − 1.11 | 0.01 |
| Cp (J/(K mol of atoms)) | supercell, mesh and strain | 20.80 − 20.80 | 0.00 |
| Cp (J/(K mol of atoms)) | the expansion's bar | 2 × 0.23/61.85 × 0.32, which is Cp − Cv; 61.85 is the sum of the principal expansions without their signs | 0.00 |
| Vibrational entropy (J/(K mol of atoms)) | supercell, mesh and strain | 24.06 − 24.03 | 0.03 |
| Static bulk modulus (GPa) | supercell, mesh and strain | 42.38 − 42.38 | 0.00 |

A value's bar is the root of the sum of the squares of its changes, and at least one in the last place that is printed.

### The polymorph's values

| At 300 K | Value | Error bar | The bar covers |
| --- | --- | --- | --- |
| Volume expansion, first order (10⁻⁶/K) | 44.9 | ±0.2 | supercell, mesh and strain |
| Grüneisen parameter, αBV/Cv | 1.11 | ±0.01 | supercell, mesh and strain |
| Cp (J/(K mol of atoms)) | 20.80 | ±0.01 | supercell, mesh and strain; the expansion's bar |
| Vibrational entropy (J/(K mol of atoms)) | 24.03 | ±0.03 | supercell, mesh and strain |
| Static bulk modulus (GPa) | 42.4 | ±0.1 | supercell, mesh and strain |
| Cp (J/(g K)) | 0.691 | ±0.001 | supercell, mesh and strain; the expansion's bar |
| Debye temperature of the hot limit, from the mean square frequency (K) | 678 | not calculated | nothing |

The linear expansion of S302 at 300 K, to first order and in 10⁻⁶/K, is:

| Run | Along a | Along b | Along c | Least principal value | Middle | Greatest |
| --- | --- | --- | --- | --- | --- | --- |
| Main | 12.5 | 35.6 | −8.5 | −8.5 | 17.7 | 35.6 |
| Repeated with other settings | 11.9 | 36.0 | −8.4 | −8.4 | 17.4 | 36.0 |

As a test, six supercells were drawn from the harmonic phonons' own distribution of displacements, with zero-point motion. This is the rms force that the harmonic constants miss in them, as a share of the whole, at the first of 100, 300 and 600 K where it passes 40%. A large share need not shift an element's mean frequency much.

| T (K) | All atoms of S302 | O | Al | S | Cl | Ca |
| --- | --- | --- | --- | --- | --- | --- |
| 600 | 28% | 25% | 24% | 26% | 41% | 36% |

No bar covers anharmonicity beyond the quasi-harmonic level or the functional's error. For S302 the route over volume gave too little to compare with, so the expansion's bar lacks the two theories' difference, which may be its largest part. For Cl in S302 41% of the rms force isn't harmonic at 600 K, so that element's motion is rough from there. No separate long-range electric term is added to the phonons, so the splitting of longitudinal from transverse optical modes is missing at Γ and rough near it. Values above room temperature assume that the phase survives.

## Thermal conductivity of the lattice of polymorph S302

The phonons here are calculated in the learned interatomic potential that was used for the structure search.

Phonons carry heat in two ways. Each mode travels as a particle until it is scattered, which gives κ = Σ c·v·v·τ/V from its heat capacity c, group velocity v and lifetime τ. Where branches lie closer together than their widths, heat also passes between them like a wave. That second part, the coherence, comes from the terms of the Green–Kubo formula that join two different branches at one wave vector, each weighted by a Lorentzian of their difference in frequency with the sum of their widths. It is negligible in simple crystals, but its share grows with temperature, and it can dominate in large or soft cells. Both need the modes' widths, and so the cubic part of the energy.

### Polymorph S302

The structure (20 atoms in the primitive cell) is at rest in the potential, and its harmonic constants come from a supercell of 240 atoms.

#### How anharmonic it is

Six supercells were drawn at each temperature from the harmonic phonons' own distribution of displacements, with zero-point motion and without modes under 0.3 THz. The measure is the rms of the force that the harmonic constants miss, over the rms of the whole force. Perturbation theory is taken here to be rough where that passes 0.4.

| T (K) | All atoms | O | Al | S | Cl | Ca |
| --- | --- | --- | --- | --- | --- | --- |
| 100 | 0.195 | 0.196 | 0.200 | 0.166 | 0.171 | 0.208 |
| 300 | 0.216 | 0.203 | 0.204 | 0.211 | 0.280 | 0.287 |
| 600 | 0.277 | 0.249 | 0.241 | 0.264 | 0.407 | 0.362 |

#### Third-order force constants

Each atom of the primitive cell was moved by ±0.03 Å along each axis, together with each atom within 6.20 Å of it, in a supercell of 120 atoms. That took 36,864 supercells. From the force F on a third atom, Φ = −[F(+,+) − F(+,−) − F(−,+) + F(−,−)]/(4h²), where h is the step. The constants were kept for the 28,892 ordered sets of three atoms, the first in the primitive cell, that all lie within that range of one another. They should not depend on the order of the three, and averaging over the orders changed them by 0.50%. They should also sum to zero over any one atom, since moving the whole crystal costs nothing. The cut-off breaks that rule slightly, and restoring it changed them by 0.32%.

#### Widths

A mode decays into two others, or merges with one, at a rate given by the golden rule, and its width is that rate over 2π. The sum runs over a mesh of 396 wave vectors, of which 120 are distinct, with tetrahedra for the conservation of energy. Natural isotopes add a width that doesn't depend on temperature. Widths here are full widths in THz, and a lifetime is τ = 1/(2π × width). These are the optical modes at Γ. The rule fails for a mode that is wider than its frequency, and overstates the isotopes' width in a flat branch. No separate long-range electric term is added to the phonons, so the splitting of longitudinal from transverse optical modes is missing at Γ and rough near it.

| Mode | THz | Width at 100 K | 300 K | 600 K | From isotopes | Lifetime at 300 K (ps) |
| --- | --- | --- | --- | --- | --- | --- |
| 4 | 2.41 | 0.0046 | 0.0201 | 0.0421 | 0.0001 | 7.86 |
| 5 | 2.55 | 0.0156 | 0.0591 | 0.1212 | 0.0004 | 2.68 |
| 6 | 2.76 | 0.0169 | 0.0699 | 0.1448 | 0.0005 | 2.26 |
| 7 | 2.80 | 0.0163 | 0.0663 | 0.1373 | 0.0008 | 2.37 |
| 8 | 3.04 | 0.0279 | 0.1033 | 0.2115 | 0.0009 | 1.53 |
| 9 | 3.05 | 0.0114 | 0.0465 | 0.0963 | 0.0011 | 3.34 |
| 10 | 3.36 | 0.0080 | 0.0373 | 0.0787 | 0.0008 | 4.18 |
| 11 | 3.79 | 0.0077 | 0.0326 | 0.0684 | 0.0013 | 4.69 |
| 12 | 3.99 | 0.0160 | 0.0611 | 0.1257 | 0.0013 | 2.55 |
| 13 | 4.25 | 0.0374 | 0.1256 | 0.2551 | 0.0036 | 1.23 |
| 14 | 4.32 | 0.0343 | 0.1253 | 0.2568 | 0.0069 | 1.20 |
| 15 | 4.34 | 0.0337 | 0.1184 | 0.2418 | 0.0038 | 1.30 |
| 16 | 4.39 | 0.0248 | 0.0967 | 0.2002 | 0.0041 | 1.58 |
| 17 | 4.74 | 0.0174 | 0.0697 | 0.1449 | 0.0028 | 2.19 |
| 18 | 5.18 | 0.0330 | 0.1066 | 0.2162 | 0.0103 | 1.36 |
| 19 | 5.39 | 0.0322 | 0.1036 | 0.2112 | 0.0063 | 1.45 |
| 20 | 5.54 | 0.0153 | 0.0521 | 0.1070 | 0.0032 | 2.88 |
| 21 | 5.66 | 0.0566 | 0.1643 | 0.3299 | 0.0022 | 0.956 |
| 22 | 5.74 | 0.0505 | 0.1552 | 0.3139 | 0.0032 | 1.00 |
| 23 | 6.11 | 0.0706 | 0.1987 | 0.3967 | 0.0033 | 0.788 |
| 24 | 6.13 | 0.0332 | 0.1054 | 0.2139 | 0.0038 | 1.46 |
| 25 | 6.17 | 0.0395 | 0.1150 | 0.2315 | 0.0028 | 1.35 |
| 26 | 6.26 | 0.0284 | 0.0890 | 0.1813 | 0.0019 | 1.75 |
| 27 | 6.62 | 0.0337 | 0.0929 | 0.1849 | 0.0076 | 1.58 |
| 28 | 6.66 | 0.0459 | 0.1302 | 0.2605 | 0.0083 | 1.15 |
| 29 | 6.77 | 0.0301 | 0.0868 | 0.1744 | 0.0031 | 1.77 |
| 30 | 6.82 | 0.0455 | 0.1366 | 0.2765 | 0.0039 | 1.13 |
| 31 | 6.90 | 0.0126 | 0.0424 | 0.0887 | 0.0016 | 3.62 |
| 32 | 6.96 | 0.0413 | 0.1222 | 0.2470 | 0.0078 | 1.22 |
| 33 | 7.16 | 0.0133 | 0.0478 | 0.1025 | 0.0021 | 3.19 |
| 34 | 7.38 | 0.0535 | 0.1469 | 0.2957 | 0.0118 | 1.00 |
| 35 | 7.58 | 0.0477 | 0.1379 | 0.2784 | 0.0074 | 1.10 |
| 36 | 7.66 | 0.0428 | 0.1325 | 0.2729 | 0.0031 | 1.17 |
| 37 | 7.71 | 0.0852 | 0.2202 | 0.4359 | 0.0093 | 0.693 |
| 38 | 8.27 | 0.0277 | 0.0821 | 0.1703 | 0.0006 | 1.93 |
| 39 | 9.01 | 0.0196 | 0.0772 | 0.1703 | 0.0010 | 2.04 |
| 40 | 9.44 | 0.0554 | 0.1611 | 0.3313 | 0.0009 | 0.983 |
| 41 | 10.20 | 0.0494 | 0.1217 | 0.2407 | 0.0026 | 1.28 |
| 42 | 10.36 | 0.0657 | 0.1704 | 0.3420 | 0.0006 | 0.931 |
| 43 | 10.77 | 0.0474 | 0.1394 | 0.2899 | 0.0002 | 1.14 |
| 44 | 10.83 | 0.0335 | 0.1002 | 0.2084 | 0.0088 | 1.46 |
| 45 | 11.12 | 0.0178 | 0.0569 | 0.1209 | 0.0037 | 2.63 |
| 46 | 11.48 | 0.0247 | 0.0829 | 0.1794 | 0.0006 | 1.91 |
| 47 | 11.56 | 0.0464 | 0.1191 | 0.2436 | 0.0000 | 1.34 |
| 48 | 13.10 | 0.0287 | 0.0871 | 0.1868 | 0.0008 | 1.81 |
| 49 | 14.02 | 0.0521 | 0.1200 | 0.2384 | 0.0011 | 1.31 |
| 50 | 14.37 | 0.1076 | 0.2300 | 0.4508 | 0.0011 | 0.689 |
| 51 | 14.47 | 0.1110 | 0.2260 | 0.4359 | 0.0005 | 0.703 |
| 52 | 14.95 | 0.0407 | 0.0885 | 0.1724 | 0.0007 | 1.78 |
| 53 | 17.82 | 0.1006 | 0.1886 | 0.3566 | 0.0000 | 0.844 |
| 54 | 18.11 | 0.1488 | 0.2632 | 0.4885 | 0.0023 | 0.600 |
| 55 | 20.34 | 0.1347 | 0.2335 | 0.4291 | 0.0013 | 0.678 |
| 56 | 21.31 | 0.1815 | 0.2974 | 0.5351 | 0.0006 | 0.534 |
| 57 | 24.21 | 0.0550 | 0.0869 | 0.1518 | 0.0000 | 1.83 |
| 58 | 24.78 | 0.1628 | 0.2356 | 0.4008 | 0.0518 | 0.554 |
| 59 | 24.83 | 0.1181 | 0.1773 | 0.3048 | 0.0358 | 0.747 |
| 60 | 25.82 | 0.0702 | 0.1019 | 0.1727 | 0.0055 | 1.48 |

Over the whole mesh at 300 K, with the branches numbered by frequency and the means weighted by heat capacity:

| Branch | Mean THz | Heat capacity (kJ/(m³ K)) | Mean speed (km/s) | Mean width (THz) | Particle conductivity (mW/(m K)) |
| --- | --- | --- | --- | --- | --- |
| 1 | 1.76 | 34.3 | 2.399 | 0.0544 | 350.7 |
| 2 | 2.00 | 34.2 | 2.370 | 0.0542 | 612.5 |
| 3 | 2.40 | 34.1 | 2.108 | 0.0601 | 384.0 |
| 4 | 2.65 | 34.1 | 1.494 | 0.0643 | 107.4 |
| 5 | 2.84 | 34.0 | 1.423 | 0.0644 | 87.0 |
| 6 | 3.02 | 34.0 | 1.267 | 0.0644 | 70.3 |
| 7 | 3.20 | 33.9 | 1.177 | 0.0651 | 58.9 |
| 8 | 3.36 | 33.8 | 1.102 | 0.0661 | 58.3 |
| 9 | 3.56 | 33.7 | 1.128 | 0.0748 | 45.0 |
| 10 | 3.72 | 33.6 | 1.005 | 0.0750 | 32.4 |
| 11 | 3.88 | 33.5 | 0.885 | 0.0737 | 24.4 |
| 12 | 4.04 | 33.4 | 0.948 | 0.0840 | 26.5 |
| 13 | 4.21 | 33.3 | 0.772 | 0.0986 | 16.4 |
| 14 | 4.34 | 33.3 | 0.802 | 0.0940 | 16.0 |
| 15 | 4.48 | 33.2 | 0.755 | 0.0940 | 15.4 |
| 16 | 4.61 | 33.1 | 0.787 | 0.0983 | 14.4 |
| 17 | 4.78 | 33.0 | 0.984 | 0.0876 | 27.1 |
| 18 | 4.94 | 32.9 | 0.959 | 0.0848 | 28.3 |
| 19 | 5.09 | 32.8 | 0.988 | 0.0859 | 28.2 |
| 20 | 5.22 | 32.7 | 0.815 | 0.0898 | 20.5 |
| 21 | 5.38 | 32.6 | 0.754 | 0.1012 | 16.0 |
| 22 | 5.56 | 32.4 | 0.935 | 0.1195 | 19.9 |
| 23 | 5.74 | 32.3 | 0.876 | 0.1264 | 13.4 |
| 24 | 5.91 | 32.2 | 1.059 | 0.1160 | 25.2 |
| 25 | 6.11 | 32.0 | 0.776 | 0.1102 | 12.3 |
| 26 | 6.25 | 31.9 | 0.822 | 0.1092 | 14.3 |
| 27 | 6.42 | 31.7 | 0.666 | 0.1156 | 8.2 |
| 28 | 6.54 | 31.6 | 0.718 | 0.1177 | 9.4 |
| 29 | 6.69 | 31.5 | 0.742 | 0.1228 | 10.0 |
| 30 | 6.81 | 31.4 | 0.763 | 0.1274 | 9.3 |
| 31 | 6.99 | 31.2 | 0.662 | 0.1402 | 6.6 |
| 32 | 7.10 | 31.1 | 0.781 | 0.1454 | 9.2 |
| 33 | 7.27 | 31.0 | 0.690 | 0.1602 | 6.6 |
| 34 | 7.38 | 30.9 | 0.646 | 0.1666 | 5.3 |
| 35 | 7.55 | 30.7 | 0.739 | 0.1675 | 7.6 |
| 36 | 7.66 | 30.6 | 0.822 | 0.1651 | 9.2 |
| 37 | 7.90 | 30.4 | 1.025 | 0.1565 | 19.1 |
| 38 | 8.31 | 29.9 | 1.169 | 0.1231 | 21.0 |
| 39 | 8.78 | 29.4 | 1.043 | 0.1224 | 17.3 |
| 40 | 8.98 | 29.2 | 1.258 | 0.1410 | 20.7 |
| 41 | 9.83 | 28.3 | 1.394 | 0.1305 | 25.3 |
| 42 | 10.23 | 27.8 | 1.072 | 0.1239 | 17.2 |
| 43 | 10.87 | 27.1 | 0.314 | 0.1092 | 1.8 |
| 44 | 10.97 | 26.9 | 0.367 | 0.1126 | 2.4 |
| 45 | 11.18 | 26.7 | 0.529 | 0.1244 | 3.8 |
| 46 | 11.34 | 26.5 | 0.295 | 0.1510 | 1.4 |
| 47 | 12.32 | 25.3 | 1.176 | 0.1164 | 27.8 |
| 48 | 12.71 | 24.8 | 1.148 | 0.1200 | 18.4 |
| 49 | 13.69 | 23.6 | 1.396 | 0.1683 | 16.3 |
| 50 | 13.99 | 23.2 | 0.824 | 0.2019 | 4.7 |
| 51 | 15.07 | 21.8 | 1.075 | 0.1493 | 11.4 |
| 52 | 15.44 | 21.3 | 1.039 | 0.1206 | 13.0 |
| 53 | 18.31 | 17.7 | 1.111 | 0.1939 | 7.1 |
| 54 | 18.49 | 17.5 | 1.112 | 0.1991 | 7.3 |
| 55 | 20.03 | 15.7 | 1.612 | 0.2320 | 10.4 |
| 56 | 20.60 | 15.0 | 2.235 | 0.2461 | 17.4 |
| 57 | 24.64 | 10.9 | 0.762 | 0.1505 | 3.4 |
| 58 | 24.83 | 10.7 | 0.211 | 0.2097 | 0.2 |
| 59 | 25.34 | 10.2 | 1.049 | 0.1537 | 5.0 |
| 60 | 25.71 | 9.9 | 0.970 | 0.1308 | 4.8 |

The heat capacity comes to 1.71 MJ/(m³ K), and the last column to 2.48 W/(m K). The mean mode moves at 1.02 km/s and has a width of 0.11 THz, against a mean spacing between branches of 26.24/60 = 0.44 THz. Weighted by the particle conductivity, the median speed is 2.63 km/s, the median lifetime 3.6 ps and the median mean free path 9.5 nm.

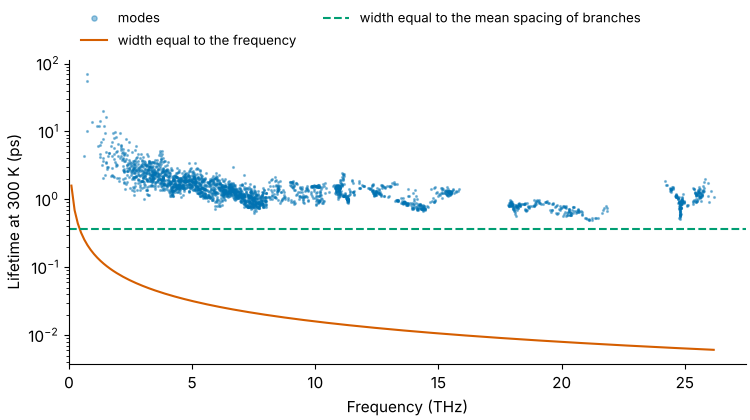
The lifetimes at 300 K of 2,500 modes of S302, picked at random from the mesh's distinct wave vectors. Modes below the dashed line overlap their neighbours, as do some above it where branches crowd. Below the solid line a mode would hardly oscillate, and none of those drawn lies there.

#### The conductivity

Conductivities are in W/(m K). x, y and z are the Cartesian axes in which the conventional cell's unit vectors are a = (1.000, 0.000, 0.000), b = (0.000, 1.000, 0.000), c = (−0.479, 0.000, 0.878).

| T (K) | xx | yy | zz | yz | xz | xy | Mean as particles | Mean between branches | Mean in total | Width ÷ frequency, capped at 100%, mean by heat capacity |
| --- | --- | --- | --- | --- | --- | --- | --- | --- | --- | --- |
| 50 | 18.361 | 19.446 | 32.725 | 0.000 | −5.071 | 0.000 | 23.478 | 0.033 | 23.511 | 0.2% |
| 100 | 6.462 | 6.966 | 10.461 | 0.000 | −1.896 | 0.000 | 7.812 | 0.151 | 7.963 | 0.6% |
| 150 | 4.203 | 4.611 | 6.625 | 0.000 | −1.318 | 0.000 | 4.908 | 0.238 | 5.146 | 0.9% |
| 200 | 3.233 | 3.613 | 5.040 | 0.000 | −1.061 | 0.000 | 3.667 | 0.295 | 3.962 | 1.2% |
| 300 | 2.325 | 2.653 | 3.569 | 0.000 | −0.799 | 0.000 | 2.483 | 0.365 | 2.849 | 1.7% |
| 400 | 1.883 | 2.158 | 2.850 | 0.000 | −0.659 | 0.000 | 1.890 | 0.407 | 2.297 | 2.3% |
| 500 | 1.621 | 1.849 | 2.420 | 0.000 | −0.571 | 0.000 | 1.527 | 0.436 | 1.963 | 2.8% |
| 600 | 1.446 | 1.637 | 2.132 | 0.000 | −0.511 | 0.000 | 1.281 | 0.458 | 1.738 | 3.4% |
| 750 | 1.273 | 1.419 | 1.843 | 0.000 | −0.449 | 0.000 | 1.031 | 0.481 | 1.512 | 4.2% |
| 900 | 1.159 | 1.271 | 1.649 | 0.000 | −0.407 | 0.000 | 0.862 | 0.497 | 1.360 | 5.0% |

At 300 K the principal values are 1.93, 2.65 and 3.96, and the terms between branches give 13% of the mean. From 300 to 600 K the mean goes as T to the power −0.71, where particles with a classical heat capacity would give −1. The value at 50 K hangs on few modes, and is the least sure.

With the heat capacity C, the mean conductivity gives the diffusivity κ/C, which sets how fast a change of temperature spreads, and the effusivity √(κC), which sets how much heat a surface takes up.

| T (K) | κ (W/(m K)) | C (MJ/(m³ K)) | Diffusivity (mm²/s) | Effusivity (W √s/(m² K)) |
| --- | --- | --- | --- | --- |
| 100 | 7.96 | 0.875 | 9.10 | 2640 |
| 300 | 2.85 | 1.71 | 1.67 | 2200 |
| 600 | 1.74 | 1.96 | 0.888 | 1840 |

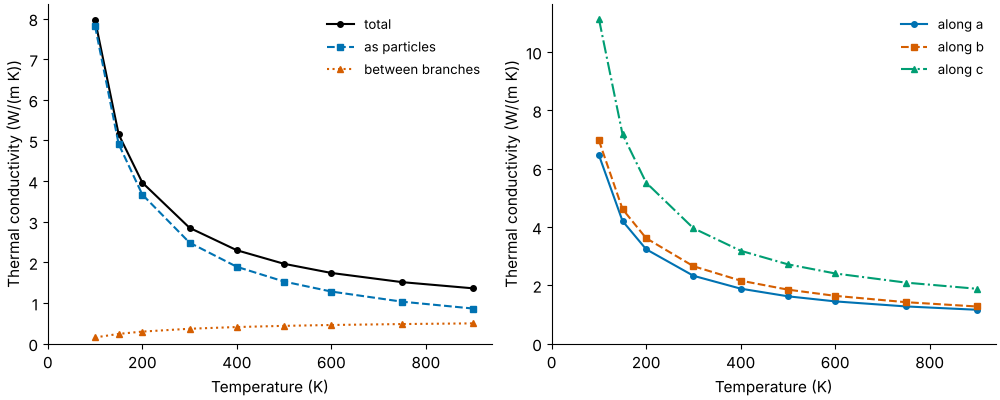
The lattice's thermal conductivity of S302, from the first run (on a mesh, with Lorentzian lines), as the mean over directions with its two parts (left), and in total along the conventional cell's axes (right).

#### Which phonons carry it

| Frequency (THz) | Particle conductivity at 300 K (mW/(m K)) |
| --- | --- |
| 0.00 to 1.31 | 682.2 |
| 1.31 to 2.63 | 757.2 |
| 2.63 to 3.94 | 387.5 |
| 3.94 to 5.25 | 184.0 |
| 5.25 to 6.57 | 127.7 |
| 6.57 to 7.88 | 71.5 |
| 7.88 to 9.19 | 68.6 |
| 9.19 to 10.51 | 46.7 |
| 10.51 to 11.82 | 14.7 |
| 11.82 to 13.13 | 42.6 |
| 13.13 to 14.45 | 20.6 |
| 14.45 to 15.76 | 24.2 |
| 15.76 to 17.07 | 0.2 |
| 17.07 to 18.39 | 4.3 |
| 18.39 to 19.70 | 14.4 |
| 19.70 to 21.01 | 19.4 |
| 21.01 to 22.33 | 4.1 |
| 22.33 to 23.64 | 0.0 |
| 23.64 to 24.96 | 4.0 |
| 24.96 to 26.27 | 9.5 |

| Mean free path up to (nm) | Share of the particle conductivity |
| --- | --- |
| 0.48 | 0.3% |
| 0.96 | 2.7% |
| 1.9 | 13.9% |
| 3.9 | 30.3% |
| 7.7 | 44.7% |
| 15 | 60.6% |
| 31 | 71.5% |
| 62 | 81.5% |
| 124 | 92.1% |
| 247 | 97.8% |

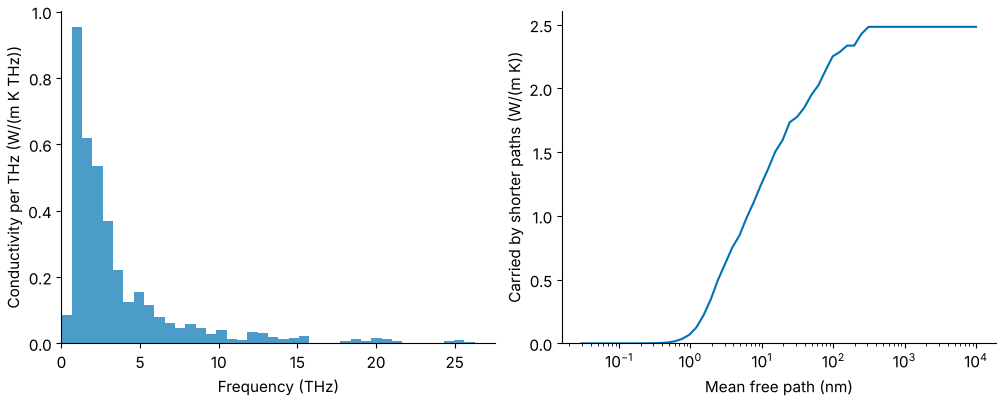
Which phonons of S302 carry the particle part of the conductivity at 300 K, by frequency (left) and accumulated over mean free path (right). Half of it comes from under 2.2 THz, and half from paths shorter than 9.5 nm.

Walls a distance L apart add a rate of about v/L to each mode. This is the mean conductivity with them, taking the terms between branches as unchanged, beside that of an isotopically pure crystal.

| T (K) | Large crystal | L = 10 nm | L = 30 nm | L = 100 nm | L = 1,000 nm | No isotopes |
| --- | --- | --- | --- | --- | --- | --- |
| 100 | 7.96 | 1.72 | 2.95 | 4.53 | 6.97 | 8.17 |
| 300 | 2.85 | 1.58 | 2.02 | 2.40 | 2.77 | 2.87 |
| 600 | 1.74 | 1.26 | 1.45 | 1.60 | 1.72 | 1.75 |

#### Convergence

At 300 K, as means over directions in W/(m K):

| Run | Wave vectors | Range of the constants (Å) | As particles | Between branches | Total |
| --- | --- | --- | --- | --- | --- |
| Main | 396 | 6.20 | 2.483 | 0.365 | 2.849 |
| Coarser mesh | 128 | 6.20 | 2.175 | 0.434 | 2.609 |
| Coarser mesh and shorter range | 128 | 5.10 | 2.101 | 0.435 | 2.536 |

The runs' differences give an error bar on the mean at 300 K. Where the finer mesh gives more, what a mesh misses is taken to go as its spacing.

| Source | Arithmetic | Change (W/(m K)) |
| --- | --- | --- |
| Mesh, carried on to an endless one | (2.849 − 2.609)/(∛(396/128) − 1) | 0.525 |
| Range of the constants | 2.536 − 2.609 | −0.073 |

The root of the sum of their squares is 0.530 W/(m K).

A finite mesh misses the longest sound waves, and relaxation times treat collisions that keep the crystal momentum as if they resisted the flow. Both tend to make the value too low, and leaving out four-phonon scattering and defects makes it too high.

### The polymorph's values

At 300 K the mean is 2.8 ± 0.5 W/(m K). That bar is the mean's alone, and covers the mesh and the range of the third-order constants, but those constants weren't tested against DFT for S302. It doesn't cover the harmonic supercell's size, four-phonon scattering, the shift of frequencies with temperature or defects, which may matter more.

At 300 K S302 conducts 2.32, 2.65 and 3.95 W/(m K) along its conventional axes a, b and c. Half of its particle part comes from mean free paths under 9.5 nm, and grains of 30 nm would bring the mean down to 2.02 W/(m K).

A screw axis or glide plane pairs bands on the zone's faces. Where the mesh has points there, their heat can be counted as coherence, so that share may be too high and the particle part too low. The total is hardly affected, but the figures for grains and free paths rest on the particle part. For Cl in S302 41% of the rms force isn't harmonic at 600 K, so that element's motion is rough from there. No separate long-range electric term is added to the phonons, so the splitting of longitudinal from transverse optical modes is missing at Γ and rough near it. The values are for a perfect crystal, and assume that the phase survives at each temperature.

The mesh misses the longest sound waves, which its part of the bar doesn't cover. In other structures that left the conductivity too low as a rule, most of all when cold.

By direction the mesh's error is larger. At 300 K, the run with sampled wave vectors gives 2.91 ± 0.13, 2.96 ± 0.11 and 4.09 ± 0.16 W/(m K) along a, b and c of S302, against 2.32, 2.65 and 3.95.

## Inelastic neutron scattering of polymorph S302

The phonons here are calculated in the learned interatomic potential that was used for the structure search.

A neutron that creates a phonon loses that phonon's energy, so the scattering at each momentum transfer Q maps the spectrum. For one mode of angular frequency ω and eigenvector e, the strength is |Σ b·exp(−Q·U·Q/2)·(Q·e)/√m|²·(n + 1)·ħ/(2ω). Σ runs over the primitive cell's N atoms, b is the natural element's coherent scattering length in pymatgen's table, U the atom's mean square displacement, m its mass and n the mode's occupation. The dynamical matrix is taken at Q with the atoms' positions in its phases, so e already holds the phase factor through which the atoms interfere. S(Q, E) is the sum of the strengths in an energy bin, averaged over the directions of Q, and divided by N and by the bin's width. Modes under 0.1 THz are left out.

### Polymorph S302

The phonons are the learned potential's, from a supercell of 240 atoms. In each of 40 shells of Q, 0.25 1/Å thick, 100 vectors were drawn at random. The table gives S(Q, E) in thousandths of fm² per meV and atom, averaged over ranges of Q in 1/Å. Empty rows are skipped. Below the optical modes the scattering comes from few of the vectors, and is the least sure. Warming fills the low modes, but its thermal factor also weakens every one-phonon line, so the warm spectrum can lie under the cold one at high energies.

| Energy (meV) | 20 K, Q 0 to 2 | 20 K, Q 2 to 4 | 20 K, Q 4 to 6 | 20 K, Q 6 to 8 | 20 K, Q 8 to 10 | 300 K, Q 2 to 10 |
| --- | --- | --- | --- | --- | --- | --- |
| 0.0 to 2.6 | 0.2 | 7.4 | 19.9 | 17.3 | 60.8 | 154.7 |
| 2.6 to 5.2 | 0.7 | 10.3 | 22.7 | 50.6 | 73.4 | 148.0 |
| 5.2 to 7.9 | 1.4 | 16.3 | 38.6 | 77.6 | 107.4 | 155.7 |
| 7.9 to 10.5 | 2.2 | 28.0 | 73.0 | 129.5 | 193.2 | 210.7 |
| 10.5 to 13.1 | 2.9 | 42.5 | 111.9 | 195.4 | 292.1 | 256.0 |
| 13.1 to 15.7 | 3.4 | 37.1 | 106.5 | 188.4 | 271.3 | 207.2 |
| 15.7 to 18.4 | 5.4 | 44.3 | 115.3 | 195.9 | 304.1 | 197.3 |
| 18.4 to 21.0 | 4.6 | 34.4 | 86.2 | 162.4 | 231.9 | 141.0 |
| 21.0 to 23.6 | 4.4 | 29.0 | 76.1 | 135.1 | 212.6 | 113.9 |
| 23.6 to 26.2 | 3.0 | 19.6 | 48.5 | 87.2 | 130.0 | 69.5 |
| 26.2 to 28.9 | 4.0 | 23.0 | 58.7 | 100.3 | 148.5 | 76.5 |
| 28.9 to 31.5 | 4.5 | 24.2 | 61.0 | 117.4 | 164.1 | 81.4 |
| 31.5 to 34.1 | 1.4 | 8.5 | 21.5 | 41.2 | 55.5 | 27.6 |
| 34.1 to 36.7 | 0.7 | 5.2 | 13.8 | 27.4 | 38.7 | 18.6 |
| 36.7 to 39.4 | 0.5 | 4.2 | 9.7 | 17.4 | 25.1 | 12.1 |
| 39.4 to 42.0 | 0.4 | 2.9 | 7.8 | 14.4 | 20.9 | 9.5 |
| 42.0 to 44.6 | 0.2 | 1.9 | 5.0 | 9.3 | 13.3 | 6.0 |
| 44.6 to 47.2 | 1.5 | 6.9 | 18.7 | 31.6 | 47.9 | 20.9 |
| 47.2 to 49.9 | 0.1 | 0.4 | 1.2 | 2.0 | 3.6 | 1.4 |
| 49.9 to 52.5 | 0.5 | 2.1 | 6.6 | 11.3 | 16.9 | 7.1 |
| 52.5 to 55.1 | 0.2 | 1.2 | 3.3 | 4.9 | 8.2 | 3.3 |
| 55.1 to 57.7 | 0.5 | 2.0 | 6.2 | 10.6 | 16.6 | 6.7 |
| 57.7 to 60.4 | 0.3 | 1.6 | 5.4 | 8.3 | 13.3 | 5.4 |
| 60.4 to 63.0 | 0.1 | 0.6 | 2.2 | 3.5 | 4.9 | 2.1 |
| 63.0 to 65.6 | 0.2 | 1.5 | 3.8 | 7.0 | 10.8 | 4.2 |
| 73.5 to 76.1 | 0.4 | 2.0 | 5.6 | 9.5 | 14.6 | 5.7 |
| 76.1 to 78.7 | 0.3 | 1.4 | 3.8 | 5.7 | 11.2 | 3.8 |
| 78.7 to 81.4 | 0.2 | 0.9 | 2.1 | 4.5 | 7.4 | 2.6 |
| 81.4 to 84.0 | 0.2 | 1.3 | 3.1 | 5.4 | 7.9 | 3.1 |
| 84.0 to 86.6 | 0.1 | 1.2 | 2.3 | 4.6 | 6.2 | 2.5 |
| 86.6 to 89.2 | 0.1 | 0.6 | 1.0 | 2.7 | 3.3 | 1.3 |
| 89.2 to 91.9 | 0.0 | 0.2 | 0.3 | 0.4 | 0.9 | 0.3 |
| 99.7 to 102.4 | 0.3 | 1.7 | 3.6 | 7.1 | 9.7 | 3.8 |
| 102.4 to 105.0 | 0.5 | 3.2 | 8.3 | 14.1 | 22.0 | 8.2 |
| 105.0 to 107.6 | 0.5 | 3.4 | 7.3 | 15.4 | 20.4 | 8.0 |
| 107.6 to 110.2 | 0.0 | 0.1 | 0.3 | 0.3 | 0.8 | 0.2 |

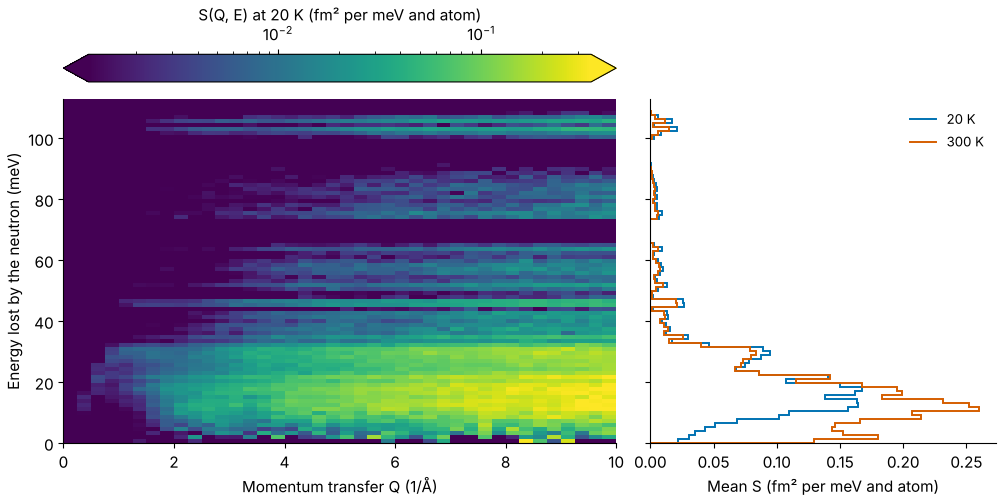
The coherent one-phonon scattering by a powder of S302 at 20 K (left, on a logarithmic scale), and its mean over Q from 2 to 10 1/Å at two temperatures (right). The speckle comes from sampling 100 vectors in each shell of Q.

These are the peaks of the mean spectrum at 20 K. A peak is a bin, 1.31 meV wide, that stands over three combined standard errors above the dip between it and any higher one. The search starts after the first bin that lies wholly above 0.1 THz, and at most the ten highest are listed.

| Energy (meV) | THz | S (fm² per meV and atom) | Standard error of S over ten batches of directions |
| --- | --- | --- | --- |
| 12.5 | 3.01 | 0.1644 | ±0.0040 |
| 17.7 | 4.28 | 0.1675 | ±0.0049 |
| 21.7 | 5.24 | 0.1408 | ±0.0025 |
| 29.5 | 7.14 | 0.0943 | ±0.0021 |
| 34.8 | 8.41 | 0.0299 | ±0.0008 |
| 37.4 | 9.04 | 0.0159 | ±0.0005 |
| 41.3 | 10.00 | 0.0137 | ±0.0007 |
| 45.3 | 10.95 | 0.0266 | ±0.0003 |
| 103.0 | 24.91 | 0.0211 | ±0.0005 |
| 105.6 | 25.54 | 0.0173 | ±0.0006 |

### Limits

As a test, six supercells were drawn from the harmonic phonons' own distribution of displacements, with zero-point motion. This is the rms force that the harmonic constants miss in them, as a share of the whole, at the first of 100, 300 and 600 K where it passes 40%. A large share need not shift an element's mean frequency much.

| T (K) | All atoms of S302 | O | Al | S | Cl | Ca |
| --- | --- | --- | --- | --- | --- | --- |
| 600 | 28% | 25% | 24% | 26% | 41% | 36% |

The bars cover the sampling alone. Incoherent scattering, absorption, scattering by several phonons and the modes' widths are left out, as is which Q and E an instrument can reach. For Cl in S302 41% of the rms force isn't harmonic at 600 K, so that element's motion is rough from there. No separate long-range electric term is added to the phonons, so the splitting of longitudinal from transverse optical modes is missing at Γ and rough near it.

## Local structure and the atoms' vibrations of polymorph S302

The phonons here are calculated in the learned interatomic potential that was used for the structure search.

Total scattering and X-ray absorption fine structure see distances between atoms, blurred by vibration. Neighbours tend to move together, so the blur is less than their separate motions would give. For two atoms joined by the unit vector d, the mean square relative displacement is σ² = d·U₁·d + d·U₂·d − 2⟨(d·u₁)(d·u₂)⟩, where U is an atom's own mean square displacement and the last term is summed over all the phonons with their phases.

### Polymorph S302

The phonons are the learned potential's, from a supercell of 240 atoms and a mesh of 14×8×8 wave vectors. Distances are those of its static structure, with no thermal expansion.

#### Near contacts

Each row is a set of contacts that symmetry makes equal, in the first shell of its two elements. Two elements are listed if their shortest distance is within 1.25 times the larger of their nearest-neighbour distances. A shell ends at the widest gap in their distances that begins within 1.35 times the shortest. σ² is in Å². The last column is the share of the two atoms' separate motion at 300 K that their moving together removes.

| Pair | Length (Å) | In the primitive cell | σ² at 20 K | σ² at 100 K | σ² at 200 K | σ² at 300 K | σ² at 450 K | σ² at 600 K | Correlation |
| --- | --- | --- | --- | --- | --- | --- | --- | --- | --- |
| Al–O | 1.735 | 4 | 0.0022 | 0.0022 | 0.0022 | 0.0023 | 0.0027 | 0.0031 | 87% |
| Al–O | 1.752 | 4 | 0.0023 | 0.0023 | 0.0024 | 0.0025 | 0.0029 | 0.0034 | 87% |
| Ca–O | 2.306 | 4 | 0.0038 | 0.0040 | 0.0050 | 0.0063 | 0.0085 | 0.0109 | 68% |
| Al–S | 2.263 | 4 | 0.0027 | 0.0027 | 0.0031 | 0.0037 | 0.0048 | 0.0061 | 79% |
| Al–S | 2.273 | 4 | 0.0028 | 0.0028 | 0.0032 | 0.0038 | 0.0051 | 0.0064 | 80% |
| S–Cl | 3.473 | 4 | 0.0051 | 0.0064 | 0.0100 | 0.0141 | 0.0204 | 0.0270 | 39% |
| S–Cl | 3.642 | 4 | 0.0060 | 0.0077 | 0.0124 | 0.0176 | 0.0257 | 0.0340 | 37% |
| S–Cl | 3.859 | 4 | 0.0055 | 0.0075 | 0.0120 | 0.0171 | 0.0251 | 0.0331 | 27% |
| Ca–S | 2.867 | 4 | 0.0043 | 0.0049 | 0.0071 | 0.0097 | 0.0140 | 0.0184 | 60% |
| Ca–S | 2.985 | 4 | 0.0050 | 0.0065 | 0.0102 | 0.0145 | 0.0211 | 0.0279 | 42% |
| Cl–Cl | 3.229 | 2 | 0.0047 | 0.0056 | 0.0083 | 0.0116 | 0.0168 | 0.0221 | 56% |
| Cl–Cl | 3.426 | 2 | 0.0052 | 0.0064 | 0.0099 | 0.0139 | 0.0202 | 0.0267 | 50% |
| Cl–Cl | 3.501 | 4 | 0.0054 | 0.0068 | 0.0107 | 0.0152 | 0.0222 | 0.0293 | 43% |
| Ca–Cl | 2.789 | 4 | 0.0043 | 0.0049 | 0.0072 | 0.0100 | 0.0144 | 0.0189 | 56% |
| Ca–Cl | 2.814 | 4 | 0.0045 | 0.0053 | 0.0079 | 0.0110 | 0.0160 | 0.0210 | 55% |
| Ca–Cl | 2.820 | 4 | 0.0046 | 0.0055 | 0.0083 | 0.0117 | 0.0169 | 0.0223 | 55% |
| Ca–Cl | 2.981 | 4 | 0.0063 | 0.0089 | 0.0148 | 0.0214 | 0.0315 | 0.0417 | 31% |

Where a shell is narrow, a measurement sees its thermal σ² and the static variance of its lengths added together. By kind, and split at any gap of over 0.2 Å, these are:

| Pair | Contacts in the primitive cell | Mean length (Å) | Static variance (Å²) | Thermal σ² at 20 K (Å²) | At 300 K | Range of lengths (Å) | Range of σ² at 300 K |
| --- | --- | --- | --- | --- | --- | --- | --- |
| Al–O | 8 | 1.744 | 0.0001 | 0.0022 | 0.0024 | 1.735 to 1.752 | 0.0023 to 0.0025 |
| Ca–O | 4 | 2.306 | 0.0000 | 0.0038 | 0.0063 | 2.306 to 2.306 | 0.0063 to 0.0063 |
| Al–S | 8 | 2.268 | 0.0000 | 0.0027 | 0.0038 | 2.263 to 2.273 | 0.0037 to 0.0038 |
| S–Cl from 3.47 Å | 8 | 3.558 | 0.0071 | 0.0055 | 0.0158 | 3.473 to 3.642 | 0.0141 to 0.0176 |
| S–Cl from 3.86 Å | 4 | 3.859 | 0.0000 | 0.0055 | 0.0171 | 3.859 to 3.859 | 0.0171 to 0.0171 |
| Ca–S | 8 | 2.926 | 0.0035 | 0.0047 | 0.0121 | 2.867 to 2.985 | 0.0097 to 0.0145 |
| Cl–Cl | 8 | 3.414 | 0.0124 | 0.0052 | 0.0140 | 3.229 to 3.501 | 0.0116 to 0.0152 |
| Ca–Cl | 16 | 2.851 | 0.0058 | 0.0049 | 0.0135 | 2.789 to 2.981 | 0.0100 to 0.0214 |

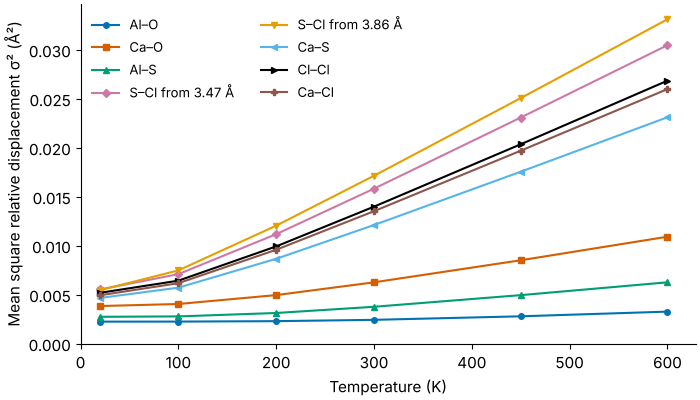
The mean σ² of each kind of near contact in S302. A stiff bond has a small value that rises slowly.

#### Pair distribution

Every pair within 13.5 Å adds a Gaussian of variance σ² at its distance. With ρᵢⱼ(r) the pairs of two elements per Å and per atom, each counted from both of its atoms, ρ the atoms per Å³ and w an element's weight, G(r) = Σ wᵢ·wⱼ·ρᵢⱼ(r)/(⟨w⟩²·r) − 4πr·ρ. Here ρ = 1/19.938. For X-rays w is taken as the atomic number, and for neutrons it is the natural element's scattering length in pymatgen's table. At 300 K, in 1/Å²:

| r (Å) | X-rays | neutrons |
| --- | --- | --- |
| 1.20 | −0.76 | −0.76 |
| 1.30 | −0.82 | −0.82 |
| 1.40 | −0.88 | −0.88 |
| 1.50 | −0.95 | −0.95 |
| 1.60 | −0.98 | −0.96 |
| 1.70 | 0.16 | 0.79 |
| 1.80 | −0.25 | 0.20 |
| 1.90 | −1.18 | −1.18 |
| 2.00 | −1.26 | −1.26 |
| 2.10 | −1.24 | −1.27 |
| 2.20 | 0.11 | −0.57 |
| 2.30 | 1.06 | 0.10 |
| 2.40 | −1.00 | −1.03 |
| 2.50 | −1.50 | −1.49 |
| 2.60 | −1.20 | −1.20 |
| 2.70 | 0.25 | 0.28 |
| 2.80 | 2.11 | 2.16 |
| 2.90 | 2.02 | 1.65 |
| 3.00 | 1.01 | 0.21 |
| 3.10 | 0.02 | −0.29 |
| 3.20 | −0.13 | 0.00 |
| 3.30 | 0.13 | 0.59 |
| 3.40 | 0.77 | 1.63 |
| 3.50 | 0.46 | 1.71 |
| 3.60 | −0.09 | 0.84 |
| 3.70 | −0.36 | −0.17 |
| 3.80 | −0.87 | −1.06 |
| 3.90 | −1.19 | −1.61 |
| 4.00 | −1.10 | −1.69 |
| 4.10 | −0.69 | −1.40 |
| 4.20 | −0.51 | −1.18 |
| 4.30 | −0.20 | −0.66 |
| 4.40 | 0.76 | 0.35 |
| 4.50 | 1.50 | 1.17 |
| 4.60 | 0.94 | 0.83 |
| 4.70 | −0.20 | −0.21 |
| 4.80 | −0.10 | −0.17 |
| 4.90 | 0.81 | 0.70 |
| 5.00 | 1.15 | 0.98 |
| 5.10 | 0.55 | 0.45 |
| 5.20 | −0.36 | −0.27 |
| 5.30 | −0.88 | −0.69 |
| 5.40 | −0.61 | −0.29 |
| 5.50 | 0.02 | 0.67 |
| 5.60 | 0.38 | 1.28 |
| 5.70 | 0.60 | 1.40 |
| 5.80 | 0.69 | 1.34 |
| 5.90 | 0.42 | 1.04 |
| 6.00 | −0.27 | 0.12 |
| 6.10 | −1.22 | −1.19 |
| 6.20 | −1.88 | −2.17 |
| 6.30 | −1.70 | −2.30 |
| 6.40 | −0.88 | −1.68 |
| 6.50 | 0.15 | −0.46 |
| 6.60 | 0.88 | 0.84 |
| 6.70 | 0.81 | 1.22 |
| 6.80 | 0.56 | 0.80 |
| 6.90 | 0.82 | 0.58 |
| 7.00 | 1.15 | 0.62 |
| 7.10 | 0.95 | 0.50 |
| 7.20 | 0.40 | 0.30 |
| 7.30 | −0.08 | 0.18 |
| 7.40 | −0.24 | 0.10 |
| 7.50 | 0.00 | 0.04 |
| 7.60 | 0.26 | −0.05 |
| 7.70 | 0.06 | −0.22 |
| 7.80 | −0.46 | −0.48 |
| 7.90 | −0.82 | −0.67 |
| 8.00 | −0.87 | −0.78 |

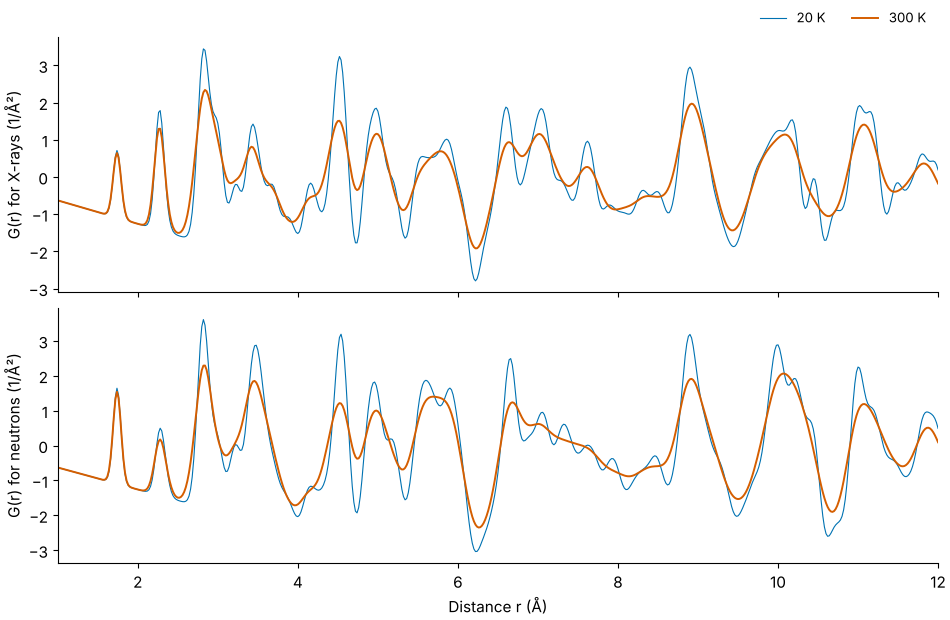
The reduced pair distribution function of S302 at 20 and 300 K, weighted for X-rays and for neutrons. The peaks' widths come from harmonic vibration alone, with no instrument's blur.

#### Kinetic energies and isotopes

An atom's kinetic energy K is half of its share of every mode's energy, and its mean force constant is its mass times its mean square angular frequency. K exceeds the classical 3kT/2 by an amount that, when hot, goes as the force constant over the mass, so among one element's sites the stiffest draws the heavy isotopes most. Modes too soft to count elsewhere are given their classical energy here. For a nominal isotope one unit heavier than the element's mean mass m, whether or not it has one, ln β = (K/kT − 3/2)/(m + 1), to first order in the mass. For the first site below at 300 K that is (57.392/25.852 − 1.5)/(16.00 + 1) = 42.36×10⁻³. Between two phases at equilibrium the difference of their 1000 ln β is the vibrational part of the fractionation, per thousand. In the heaviest elements the nucleus's size matters more.

| Element | Atoms | Nearest neighbour (Å) | K at 20 K (meV) | K at 300 K | K at 600 K | Force constant (N/m) | 1000 ln β at 300 K | At 600 K |
| --- | --- | --- | --- | --- | --- | --- | --- | --- |
| O | 4 | 1.735 | 44.622 | 57.392 | 88.027 | 279 | 42.36 | 11.91 |
| Al | 4 | 1.735 | 38.629 | 53.170 | 85.459 | 351 | 19.90 | 5.46 |
| S | 4 | 2.263 | 23.827 | 44.427 | 80.488 | 151 | 6.61 | 1.72 |
| Cl | 4 | 2.789 | 15.400 | 41.008 | 78.685 | 64 | 2.37 | 0.60 |
| Ca | 4 | 2.306 | 16.917 | 41.584 | 78.986 | 91 | 2.64 | 0.67 |

### Limits

As a test, six supercells were drawn from the harmonic phonons' own distribution of displacements, with zero-point motion. This is the rms force that the harmonic constants miss in them, as a share of the whole, at the first of 100, 300 and 600 K where it passes 40%. A large share need not shift an element's mean frequency much.

| T (K) | All atoms of S302 | O | Al | S | Cl | Ca |
| --- | --- | --- | --- | --- | --- | --- |
| 600 | 28% | 25% | 24% | 26% | 41% | 36% |

The motion is harmonic, so the peaks are symmetric. These values have no error bar of their own. For Cl in S302 41% of the rms force isn't harmonic at 600 K, so that element's motion is rough from there. No separate long-range electric term is added to the phonons, so the splitting of longitudinal from transverse optical modes is missing at Γ and rough near it. A shell ends at the widest gap in its distances that begins within 1.35 times the shortest. For loose contacts a small change of structure can move that end far, so their counts and means can't be compared between polymorphs. The S–Cl contacts stop at 3.859 Å, and the next is at 4.887 Å. The Cl–Cl contacts stop at 3.501 Å, and the next is at 4.544 Å.
